# Simulated properties of Cs16ScGaFeCoH28, polymorph S67

The nominal charges in Cs16ScGaFeCoH28 are Cs +1, Sc +3, Ga +3, Fe +3, Co +3 and H -1. A structure search gave the polymorphs and their orderings their names. “The learned potential” is the interatomic potential of that search. These logs supplement a report on the compound, whose other calculations supply the inputs that aren't derived here.

S67, an ordered state, as relaxed in r²SCAN+rVV10 with no U, in fractional coordinates:
P1; a 10.145, b 10.230, c 12.553, α 112.2, β 103.9, γ 100.7
Cs 0.791 0.997 0.866
Cs 0.881 0.725 0.401
Cs 0.070 0.104 0.690
Cs 0.210 0.184 0.043
Cs 0.842 0.376 0.700
Cs 0.352 0.905 0.762
Cs 0.081 0.763 0.004
Cs 0.122 0.472 0.520
Cs 0.364 0.557 0.904
Cs 0.173 0.075 0.350
Cs 0.572 0.582 0.620
Cs 0.728 0.891 0.142
Cs 0.682 0.256 0.338
Cs 0.167 0.583 0.246
Cs 0.762 0.397 0.017
Cs 0.530 0.917 0.453
Sc 0.454 0.237 0.687
Ga 0.520 0.514 0.199
Fe 0.965 0.738 0.700
Co 0.955 0.235 0.194
H 0.556 0.782 0.869
H 0.307 0.039 0.579
H 0.860 0.819 0.649
H 0.629 0.617 0.170
H 0.930 0.389 0.262
H 0.603 0.141 0.728
H 0.059 0.773 0.623
H 0.540 0.355 0.152
H 0.120 0.302 0.264
H 0.395 0.242 0.831
H 0.352 0.697 0.513
H 0.957 0.740 0.189
H 0.549 0.582 0.342
H 0.051 0.898 0.818
H 0.976 0.277 0.091
H 0.876 0.579 0.580
H 0.302 0.327 0.644
H 0.975 0.080 0.124
H 0.365 0.502 0.126
H 0.072 0.656 0.749
H 0.515 0.240 0.546
H 0.790 0.170 0.122
H 0.834 0.063 0.468
H 0.872 0.704 0.780
H 0.068 0.403 0.920
H 0.393 0.951 0.196
H 0.934 0.192 0.296
H 0.596 0.435 0.795
Cs has 6 to 8 H at 2.73–3.51 Å (uncounted ones from 3.40); Sc has 6 H at 1.98–2.03 Å; Ga has 4 H at 1.57–1.59 Å; Fe has 6 H at 1.60–1.64 Å; Co has 6 H at 1.55–1.58 Å.
By those neighbours, the Cs polyhedra share corners, edges and faces with one another and form a three-dimensional network; no two Sc share an anion; no two Ga share an anion; no two Fe share an anion; no two Co share an anion. All the bonds between cations and anions together form a three-dimensional network.

A calculation below may use another cell or other axes, or relax the structure again.

## Powder patterns and thermal motion of polymorph S67

DFT here is VASP in r²SCAN+rVV10.

The phonons here are calculated in the learned interatomic potential that was used for the structure search.

A powder pattern is how a laboratory would recognise the phase. The lines' places follow from the cell by Bragg's law, λ = 2d sin θ, and their strengths from the structure factor F = Σ f·exp(−2π² g·U·g)·exp(2πi g·r), summed over the atoms. Here g is the reciprocal vector of length 1/d, r an atom's place, U its tensor of mean square displacements, and f its scattering strength. For X-rays f starts at the atomic number and falls with sin θ/λ, and for neutrons it's a fixed length, which doesn't grow with the atomic number. Both come from standard tables for neutral, natural atoms. The wavelength is set to λ = 1.5406 Å (copper Kα₁) throughout.

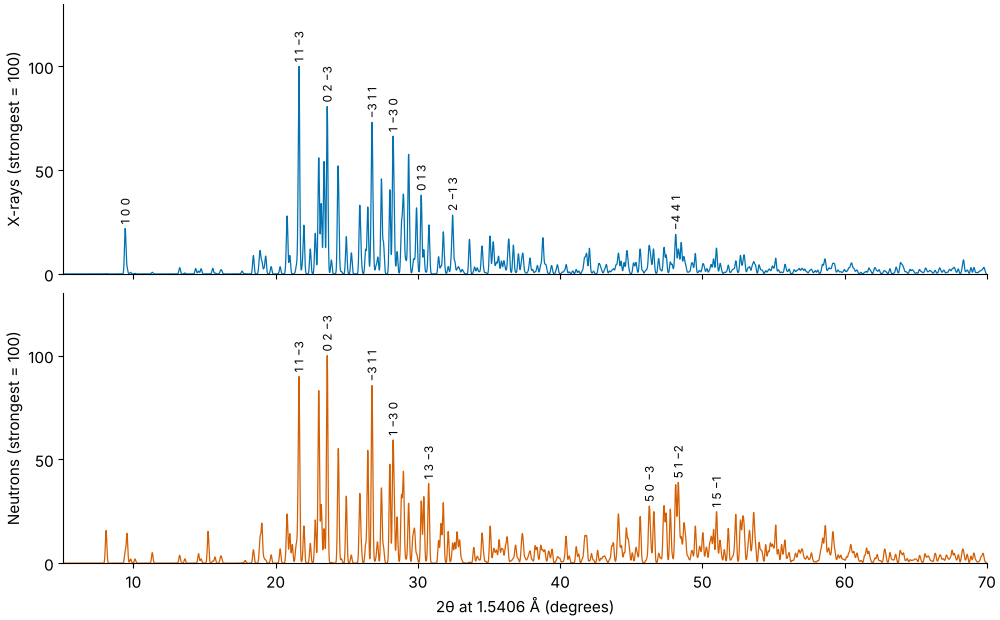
The calculated powder pattern of S67, for X-rays (top) and neutrons (bottom). Lines are given a full width of 0.12°, and some strong peaks are labelled, in the conventional cell of S67, by the reflection that adds the most at their top.

### Polymorph S67

DFT's static cell, in P1, has a = 10.145, b = 10.230 and c = 12.553 Å, with α = 112.2°, β = 103.9° and γ = 100.7°. No thermal expansion could be calculated for it, so that cell is used, and a warm sample's lines would shift.

#### Thermal motion

An atom of mass m has U = Σ E·e·e*/(m·ω²), averaged over the mesh's wave vectors and summed over the branches, where E is a mode's energy with its zero-point part and e the atom's part of its eigenvector. These come from the learned potential's harmonic phonons, on a mesh of 8×8×6. A finite mesh misses a little of the longest waves' motion. At 300 K the distinct sites have the following, in Å², with B = 8π²U for the mean.

| Element and Wyckoff letter | x | y | z | Least U | Middle | Greatest | Mean U | B |
| --- | --- | --- | --- | --- | --- | --- | --- | --- |
| H a | 0.5557 | 0.7821 | 0.8690 | 0.0498 | 0.0538 | 0.0657 | 0.0564 | 4.46 |
| H a | 0.3066 | 0.0390 | 0.5787 | 0.0411 | 0.0484 | 0.0773 | 0.0556 | 4.39 |
| H a | 0.8599 | 0.8189 | 0.6491 | 0.0380 | 0.0455 | 0.0606 | 0.0480 | 3.79 |
| H a | 0.6285 | 0.6171 | 0.1698 | 0.0388 | 0.0827 | 0.1129 | 0.0781 | 6.17 |
| H a | 0.9299 | 0.3886 | 0.2624 | 0.0394 | 0.0469 | 0.0552 | 0.0472 | 3.73 |
| H a | 0.6034 | 0.1406 | 0.7284 | 0.0368 | 0.0628 | 0.0708 | 0.0568 | 4.48 |
| H a | 0.0585 | 0.7730 | 0.6228 | 0.0314 | 0.0487 | 0.0591 | 0.0464 | 3.66 |
| H a | 0.5402 | 0.3549 | 0.1521 | 0.0505 | 0.0962 | 0.1241 | 0.0903 | 7.13 |
| H a | 0.1201 | 0.3019 | 0.2640 | 0.0380 | 0.0482 | 0.0522 | 0.0461 | 3.64 |
| H a | 0.3953 | 0.2418 | 0.8314 | 0.0452 | 0.0614 | 0.0662 | 0.0576 | 4.55 |
| H a | 0.3518 | 0.6967 | 0.5129 | 0.0545 | 0.0599 | 0.0639 | 0.0594 | 4.69 |
| H a | 0.9571 | 0.7404 | 0.1890 | 0.0488 | 0.0573 | 0.0841 | 0.0634 | 5.01 |
| H a | 0.5492 | 0.5822 | 0.3418 | 0.0509 | 0.1009 | 0.2883 | 0.1467 | 11.58 |
| H a | 0.0507 | 0.8978 | 0.8185 | 0.0323 | 0.0573 | 0.0639 | 0.0512 | 4.04 |
| H a | 0.9759 | 0.2765 | 0.0910 | 0.0314 | 0.0511 | 0.0545 | 0.0457 | 3.60 |
| H a | 0.8759 | 0.5795 | 0.5797 | 0.0337 | 0.0492 | 0.0559 | 0.0463 | 3.66 |
| H a | 0.3020 | 0.3273 | 0.6437 | 0.0347 | 0.0711 | 0.0829 | 0.0629 | 4.97 |
| H a | 0.9752 | 0.0795 | 0.1243 | 0.0391 | 0.0481 | 0.0593 | 0.0488 | 3.86 |
| H a | 0.3649 | 0.5020 | 0.1261 | 0.0490 | 0.0938 | 0.1829 | 0.1086 | 8.57 |
| H a | 0.0716 | 0.6557 | 0.7494 | 0.0391 | 0.0419 | 0.0611 | 0.0473 | 3.74 |
| H a | 0.5153 | 0.2396 | 0.5456 | 0.0437 | 0.0568 | 0.0691 | 0.0565 | 4.46 |
| H a | 0.7902 | 0.1705 | 0.1225 | 0.0382 | 0.0444 | 0.0545 | 0.0457 | 3.61 |
| H a | 0.8337 | 0.0631 | 0.4675 | 0.0656 | 0.0767 | 0.1429 | 0.0951 | 7.51 |
| H a | 0.8724 | 0.7042 | 0.7801 | 0.0316 | 0.0487 | 0.0529 | 0.0444 | 3.51 |
| H a | 0.0678 | 0.4025 | 0.9197 | 0.0587 | 0.0770 | 0.1395 | 0.0917 | 7.24 |
| H a | 0.3935 | 0.9506 | 0.1960 | 0.0768 | 0.1004 | 0.3335 | 0.1702 | 13.44 |
| H a | 0.9345 | 0.1923 | 0.2962 | 0.0314 | 0.0527 | 0.0593 | 0.0478 | 3.77 |
| H a | 0.5956 | 0.4354 | 0.7951 | 0.0407 | 0.0502 | 0.0691 | 0.0533 | 4.21 |
| Sc a | 0.4538 | 0.2366 | 0.6872 | 0.0210 | 0.0261 | 0.0425 | 0.0299 | 2.36 |
| Fe a | 0.9649 | 0.7381 | 0.7003 | 0.0207 | 0.0226 | 0.0276 | 0.0236 | 1.86 |
| Co a | 0.9545 | 0.2350 | 0.1935 | 0.0216 | 0.0278 | 0.0280 | 0.0258 | 2.04 |
| Ga a | 0.5199 | 0.5144 | 0.1988 | 0.0320 | 0.0487 | 0.0688 | 0.0498 | 3.93 |
| Cs a | 0.7911 | 0.9967 | 0.8661 | 0.0266 | 0.0330 | 0.0453 | 0.0350 | 2.76 |
| Cs a | 0.8814 | 0.7248 | 0.4012 | 0.0259 | 0.0741 | 0.1101 | 0.0700 | 5.53 |
| Cs a | 0.0696 | 0.1037 | 0.6904 | 0.0303 | 0.0329 | 0.0870 | 0.0501 | 3.95 |
| Cs a | 0.2099 | 0.1838 | 0.0435 | 0.0290 | 0.0345 | 0.2172 | 0.0936 | 7.39 |
| Cs a | 0.8421 | 0.3757 | 0.6996 | 0.0294 | 0.0314 | 0.0488 | 0.0366 | 2.89 |
| Cs a | 0.3524 | 0.9053 | 0.7624 | 0.0261 | 0.0325 | 0.0487 | 0.0358 | 2.82 |
| Cs a | 0.0814 | 0.7630 | 0.0043 | 0.0248 | 0.0713 | 0.0741 | 0.0568 | 4.48 |
| Cs a | 0.1216 | 0.4718 | 0.5197 | 0.0258 | 0.0314 | 0.0475 | 0.0349 | 2.75 |
| Cs a | 0.3640 | 0.5575 | 0.9037 | 0.0339 | 0.0552 | 0.0644 | 0.0512 | 4.04 |
| Cs a | 0.1726 | 0.0750 | 0.3499 | 0.0255 | 0.0379 | 0.0981 | 0.0538 | 4.25 |
| Cs a | 0.5718 | 0.5817 | 0.6197 | 0.0279 | 0.0331 | 0.0434 | 0.0348 | 2.75 |
| Cs a | 0.7281 | 0.8912 | 0.1419 | 0.0276 | 0.0533 | 0.0875 | 0.0561 | 4.43 |
| Cs a | 0.6818 | 0.2556 | 0.3382 | 0.0354 | 0.0433 | 0.0668 | 0.0485 | 3.83 |
| Cs a | 0.1674 | 0.5829 | 0.2461 | 0.0328 | 0.0441 | 0.0679 | 0.0483 | 3.81 |
| Cs a | 0.7617 | 0.3968 | 0.0171 | 0.0277 | 0.0340 | 0.0710 | 0.0442 | 3.49 |
| Cs a | 0.5301 | 0.9168 | 0.4534 | 0.0332 | 0.0504 | 0.0790 | 0.0542 | 4.28 |

| T (K) | Mean U of H | Mean U of Sc | Mean U of Fe | Mean U of Co | Mean U of Ga | Mean U of Cs |
| --- | --- | --- | --- | --- | --- | --- |
| 0 | 0.0279 | 0.0034 | 0.0028 | 0.0027 | 0.0039 | 0.0032 |
| 100 | 0.0377 | 0.0107 | 0.0084 | 0.0091 | 0.0171 | 0.0170 |
| 200 | 0.0513 | 0.0202 | 0.0159 | 0.0174 | 0.0334 | 0.0336 |
| 300 | 0.0667 | 0.0299 | 0.0236 | 0.0258 | 0.0498 | 0.0502 |
| 400 | 0.0832 | 0.0397 | 0.0314 | 0.0343 | 0.0663 | 0.0669 |
| 600 | 0.1180 | 0.0593 | 0.0469 | 0.0513 | 0.0994 | 0.1003 |
| 900 | 0.1720 | 0.0889 | 0.0702 | 0.0768 | 0.1490 | 0.1504 |

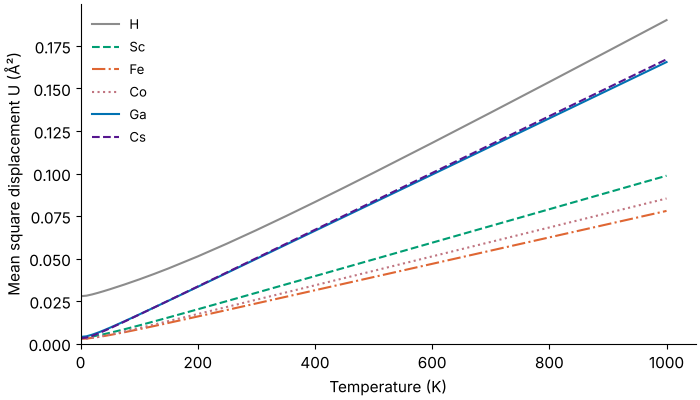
The harmonic mean square displacement along one direction in S67, averaged over directions and over each element's atoms. What remains at 0 K is zero-point motion.

#### The strongest X-ray line, worked through

For 1 1 −3, d = 4.1025 Å, so 2θ = 21.64° and sin θ/λ = 0.1219 per Å. Each element's sum is over its atoms in the calculated cell of 48, and holds their phases and thermal factors.

| Element | f (electrons) | Sum, real part | Imaginary part |
| --- | --- | --- | --- |
| H | 0.79 | −6.603 | −5.517 |
| Sc | 17.58 | −0.664 | −0.698 |
| Fe | 22.87 | −0.781 | −0.583 |
| Co | 23.94 | −0.754 | −0.616 |
| Ga | 27.86 | −0.878 | 0.360 |
| Cs | 49.17 | 7.198 | 6.977 |

Adding f times each sum gives |F| = 414.3 electrons. The line's strength is |F|² times the number of equivalent reflections, 2, times the Lorentz and polarisation factor (1 + cos²2θ)/(sin²θ·cos θ) = 53.8. Neutrons have the same form without the factor 1 + cos²2θ.

#### Lines

From 2θ = 3.1° to 70°, 548 distinct reflections reach 1% of the strongest for X-rays or for neutrons. These are the 150 strongest. Reflections that overlap are listed apart.

| h k l | d (Å) | 2θ (°) | Equivalents | X-ray F (electrons) | X-ray strength (strongest = 100) | Neutron F (fm) | Neutron strength (strongest = 100) |
| --- | --- | --- | --- | --- | --- | --- | --- |
| 0 0 1 | 10.9273 | 8.08 | 2 | 6.0 | 0.2 | 12.2 | 15.7 |
| 1 0 0 | 9.3739 | 9.43 | 2 | 90.7 | 26.1 | 8.6 | 5.7 |
| 0 1 −1 | 9.2483 | 9.56 | 2 | 32.7 | 3.3 | 13.7 | 14.1 |
| 0 1 1 | 5.8041 | 15.25 | 2 | 5.7 | 0.0 | 22.6 | 15.3 |
| 2 −1 0 | 4.8063 | 18.44 | 2 | 106.2 | 9.2 | 17.1 | 6.0 |
| 2 0 0 | 4.6870 | 18.92 | 2 | 116.9 | 10.5 | 23.7 | 11.0 |
| 1 −2 0 | 4.6581 | 19.04 | 2 | 95.0 | 6.9 | 30.8 | 18.4 |
| −2 1 1 | 4.5946 | 19.30 | 2 | 117.4 | 10.2 | 8.9 | 1.5 |
| 2 0 −2 | 4.3668 | 20.32 | 2 | 79.2 | 4.2 | 20.1 | 6.9 |
| 1 1 1 | 4.2647 | 20.81 | 2 | 225.6 | 32.2 | 37.1 | 22.4 |
| 2 −1 1 | 4.2274 | 21.00 | 2 | 131.0 | 10.7 | 29.8 | 14.2 |
| 1 −2 2 | 4.1926 | 21.17 | 2 | 10.0 | 0.1 | 23.8 | 8.9 |
| 1 2 −1 | 4.1199 | 21.55 | 2 | 90.3 | 4.8 | 22.4 | 7.7 |
| 1 2 −2 | 4.1029 | 21.64 | 2 | 179.9 | 18.9 | 47.0 | 33.3 |
| 1 1 −3 | 4.1025 | 21.64 | 2 | 414.3 | 100.0 | 60.5 | 55.1 |
| 2 1 −2 | 4.0387 | 21.99 | 2 | 221.9 | 27.8 | 34.9 | 17.8 |
| 0 1 2 | 3.9589 | 22.44 | 2 | 163.3 | 14.4 | 26.0 | 9.5 |
| −1 2 1 | 3.8981 | 22.79 | 2 | 193.3 | 19.5 | 34.9 | 16.6 |
| 2 0 1 | 3.8580 | 23.03 | 2 | 358.7 | 65.8 | 78.4 | 82.1 |
| −2 1 2 | 3.8292 | 23.21 | 2 | 283.3 | 40.4 | 46.1 | 28.0 |
| 2 −2 1 | 3.7972 | 23.41 | 2 | 362.1 | 64.9 | 35.8 | 16.6 |
| 0 2 −3 | 3.7623 | 23.63 | 2 | 446.2 | 96.6 | 88.7 | 100.0 |
| 2 1 0 | 3.7170 | 23.92 | 2 | 130.7 | 8.1 | 5.4 | 0.4 |
| 1 2 0 | 3.6471 | 24.39 | 2 | 329.2 | 49.2 | 40.3 | 19.5 |
| 0 0 3 | 3.6424 | 24.42 | 2 | 160.5 | 11.7 | 56.0 | 37.5 |
| 0 2 1 | 3.6365 | 24.46 | 2 | 127.7 | 7.4 | 9.6 | 1.1 |
| −2 2 1 | 3.5633 | 24.97 | 2 | 223.1 | 21.5 | 53.1 | 32.3 |
| 2 0 −3 | 3.5131 | 25.33 | 2 | 151.8 | 9.7 | 9.9 | 1.1 |
| 1 −1 3 | 3.4352 | 25.92 | 2 | 310.0 | 38.4 | 55.0 | 32.3 |
| 2 −1 2 | 3.4224 | 26.01 | 2 | 138.9 | 7.6 | 27.2 | 7.8 |
| 1 −2 3 | 3.3822 | 26.33 | 2 | 188.7 | 13.8 | 29.0 | 8.7 |
| 1 −3 1 | 3.3632 | 26.48 | 2 | 317.4 | 38.5 | 72.8 | 54.2 |
| 2 −2 2 | 3.3375 | 26.69 | 2 | 147.7 | 8.2 | 1.5 | 0.0 |
| 0 3 −2 | 3.3271 | 26.77 | 2 | 227.1 | 19.2 | 34.5 | 11.9 |
| −3 1 1 | 3.3268 | 26.78 | 2 | 403.7 | 60.8 | 84.8 | 72.0 |
| 3 0 −1 | 3.3175 | 26.85 | 2 | 214.0 | 17.0 | 22.9 | 5.2 |
| 3 −1 0 | 3.2806 | 27.16 | 2 | 106.0 | 4.1 | 31.3 | 9.5 |
| 1 −3 2 | 3.2758 | 27.20 | 2 | 131.7 | 6.3 | 9.0 | 0.8 |
| 2 2 −2 | 3.2478 | 27.44 | 2 | 392.3 | 54.5 | 61.5 | 36.1 |
| 1 1 2 | 3.2317 | 27.58 | 2 | 212.7 | 15.8 | 26.5 | 6.6 |
| −1 1 3 | 3.1807 | 28.03 | 2 | 378.9 | 48.6 | 72.1 | 47.6 |
| 1 −3 0 | 3.1563 | 28.25 | 2 | 466.1 | 72.3 | 76.5 | 52.9 |
| 2 2 −1 | 3.1472 | 28.33 | 2 | 269.4 | 24.0 | 48.3 | 21.0 |
| −1 2 2 | 3.1268 | 28.52 | 2 | 65.5 | 1.4 | 27.1 | 6.5 |
| 3 0 0 | 3.1246 | 28.54 | 2 | 181.1 | 10.7 | 41.5 | 15.3 |
| −3 1 2 | 3.0929 | 28.84 | 2 | 281.8 | 25.3 | 59.0 | 30.2 |
| 0 3 −3 | 3.0828 | 28.94 | 2 | 256.4 | 20.8 | 33.8 | 9.9 |
| 2 0 2 | 3.0773 | 28.99 | 2 | 186.8 | 11.0 | 53.9 | 25.0 |
| −2 1 3 | 3.0747 | 29.02 | 2 | 267.5 | 22.5 | 32.3 | 9.0 |
| 1 0 3 | 3.0615 | 29.15 | 2 | 146.4 | 6.7 | 12.5 | 1.3 |
| 3 −2 0 | 3.0424 | 29.33 | 2 | 255.9 | 20.1 | 29.1 | 7.1 |
| 1 2 1 | 3.0402 | 29.35 | 2 | 380.1 | 44.3 | 50.1 | 21.1 |
| −2 2 2 | 3.0347 | 29.41 | 2 | 186.4 | 10.6 | 14.7 | 1.8 |
| 1 3 −2 | 3.0117 | 29.64 | 2 | 62.5 | 1.2 | 30.8 | 7.9 |
| 0 2 −4 | 2.9977 | 29.78 | 2 | 124.3 | 4.6 | 39.8 | 13.0 |
| 3 1 −2 | 2.9855 | 29.90 | 2 | 348.5 | 35.8 | 6.2 | 0.3 |
| −3 2 1 | 2.9557 | 30.21 | 2 | 201.0 | 11.6 | 20.2 | 3.3 |
| 0 1 3 | 2.9530 | 30.24 | 2 | 289.8 | 24.2 | 34.6 | 9.5 |
| 1 −3 3 | 2.9524 | 30.25 | 2 | 197.2 | 11.2 | 47.3 | 17.7 |
| 3 1 −1 | 2.9361 | 30.42 | 2 | 221.4 | 13.9 | 63.7 | 31.9 |
| 1 3 −3 | 2.9051 | 30.75 | 2 | 125.7 | 4.4 | 54.2 | 22.6 |
| 1 0 −4 | 2.9013 | 30.79 | 2 | 224.5 | 13.9 | 18.9 | 2.8 |
| 2 2 0 | 2.8413 | 31.46 | 2 | 193.8 | 9.9 | 38.3 | 10.8 |
| 3 1 −3 | 2.8269 | 31.62 | 2 | 128.8 | 4.3 | 50.8 | 18.9 |
| 2 0 −4 | 2.8132 | 31.78 | 2 | 294.8 | 22.5 | 62.4 | 28.2 |
| −1 3 1 | 2.7832 | 32.14 | 2 | 129.9 | 4.3 | 46.3 | 15.2 |
| 3 0 1 | 2.7657 | 32.34 | 2 | 162.6 | 6.6 | 11.1 | 0.9 |
| 2 −1 3 | 2.7572 | 32.45 | 2 | 365.1 | 33.0 | 36.9 | 9.5 |
| 2 2 −4 | 2.7448 | 32.60 | 2 | 171.8 | 7.2 | 37.5 | 9.7 |
| 0 0 4 | 2.7318 | 32.76 | 2 | 96.5 | 2.3 | 45.9 | 14.4 |
| −3 1 3 | 2.7169 | 32.94 | 2 | 88.6 | 1.9 | 39.3 | 10.4 |
| 1 −1 4 | 2.6630 | 33.63 | 2 | 295.5 | 20.0 | 8.3 | 0.4 |
| 1 3 −4 | 2.6400 | 33.93 | 2 | 55.7 | 0.7 | 33.2 | 7.1 |
| 3 −1 2 | 2.5968 | 34.51 | 2 | 261.3 | 14.8 | 47.0 | 13.7 |
| 2 3 −2 | 2.5572 | 35.06 | 2 | 179.1 | 6.7 | 5.3 | 0.2 |
| 1 −3 4 | 2.5565 | 35.07 | 2 | 258.4 | 13.9 | 39.3 | 9.3 |
| 1 1 3 | 2.5543 | 35.10 | 2 | 5.7 | 0.0 | 38.3 | 8.9 |
| 3 1 −4 | 2.5414 | 35.29 | 2 | 229.6 | 10.9 | 11.1 | 0.7 |
| −2 2 3 | 2.5387 | 35.33 | 2 | 199.2 | 8.2 | 26.2 | 4.1 |
| 1 2 2 | 2.5161 | 35.65 | 2 | 175.7 | 6.2 | 18.9 | 2.1 |
| 0 4 −2 | 2.5115 | 35.72 | 2 | 52.0 | 0.5 | 41.2 | 9.9 |
| −1 1 4 | 2.5014 | 35.87 | 2 | 186.3 | 6.9 | 31.8 | 5.9 |
| 1 2 −5 | 2.4894 | 36.05 | 2 | 188.0 | 6.9 | 9.2 | 0.5 |
| −3 3 1 | 2.4753 | 36.26 | 2 | 43.9 | 0.4 | 39.8 | 9.0 |
| 0 4 −3 | 2.4661 | 36.40 | 2 | 296.4 | 16.9 | 6.4 | 0.2 |
| 3 −3 2 | 2.4458 | 36.72 | 2 | 294.9 | 16.4 | 15.3 | 1.3 |
| 0 2 −5 | 2.4350 | 36.88 | 2 | 35.4 | 0.2 | 35.4 | 6.9 |
| 2 1 −5 | 2.4231 | 37.07 | 2 | 249.1 | 11.5 | 10.6 | 0.6 |
| 2 −4 2 | 2.4080 | 37.31 | 2 | 145.2 | 3.8 | 38.2 | 7.8 |
| 4 −2 0 | 2.4032 | 37.39 | 2 | 224.8 | 9.2 | 35.7 | 6.8 |
| 2 −2 4 | 2.3514 | 38.25 | 2 | 85.3 | 1.3 | 39.9 | 8.2 |
| 4 0 0 | 2.3435 | 38.38 | 2 | 79.4 | 1.1 | 36.9 | 7.0 |
| 2 −4 0 | 2.3291 | 38.63 | 2 | 160.0 | 4.3 | 39.2 | 7.8 |
| 1 4 −2 | 2.3204 | 38.78 | 2 | 241.6 | 9.8 | 12.1 | 0.7 |
| 1 3 1 | 2.3185 | 38.81 | 2 | 245.1 | 10.0 | 26.6 | 3.5 |
| 3 −1 3 | 2.2299 | 40.42 | 2 | 59.3 | 0.5 | 47.4 | 10.5 |
| 1 −3 5 | 2.1925 | 41.14 | 2 | 40.2 | 0.2 | 38.2 | 6.6 |
| 1 −1 5 | 2.1615 | 41.76 | 2 | 159.4 | 3.6 | 41.5 | 7.6 |
| 3 2 −5 | 2.1564 | 41.86 | 2 | 216.0 | 6.6 | 30.0 | 3.9 |
| 4 0 1 | 2.1465 | 42.06 | 2 | 324.4 | 14.7 | 10.2 | 0.5 |
| 2 0 4 | 2.0731 | 43.62 | 2 | 117.8 | 1.8 | 43.4 | 7.7 |
| 4 2 −2 | 2.0678 | 43.74 | 2 | 37.3 | 0.2 | 38.8 | 6.1 |
| −1 3 3 | 2.0551 | 44.03 | 2 | 146.3 | 2.7 | 40.6 | 6.6 |
| 2 4 −4 | 2.0515 | 44.11 | 2 | 248.3 | 7.7 | 61.6 | 15.2 |
| 3 −4 3 | 2.0439 | 44.28 | 2 | 227.3 | 6.4 | 18.4 | 1.3 |
| 1 −5 3 | 2.0277 | 44.65 | 2 | 164.3 | 3.3 | 62.9 | 15.5 |
| 1 3 −6 | 2.0256 | 44.70 | 2 | 286.6 | 10.0 | 15.4 | 0.9 |
| −5 1 1 | 2.0219 | 44.79 | 2 | 80.9 | 0.8 | 42.3 | 7.0 |
| 4 2 −1 | 1.9868 | 45.62 | 2 | 172.4 | 3.5 | 61.3 | 14.1 |
| 3 3 −5 | 1.9863 | 45.64 | 2 | 257.1 | 7.7 | 35.6 | 4.8 |
| 0 1 −6 | 1.9618 | 46.24 | 2 | 223.0 | 5.6 | 49.0 | 8.8 |
| 5 0 −3 | 1.9604 | 46.27 | 2 | 224.8 | 5.7 | 53.2 | 10.4 |
| 5 −2 0 | 1.9573 | 46.35 | 2 | 254.3 | 7.3 | 35.6 | 4.6 |
| −2 4 2 | 1.9491 | 46.56 | 2 | 226.1 | 5.7 | 46.7 | 7.9 |
| 2 4 −5 | 1.9473 | 46.60 | 2 | 135.8 | 2.0 | 53.5 | 10.4 |
| 3 −1 4 | 1.9221 | 47.25 | 2 | 176.1 | 3.3 | 56.4 | 11.3 |
| −1 4 2 | 1.9193 | 47.33 | 2 | 293.1 | 9.2 | 70.9 | 17.8 |
| −4 2 4 | 1.9146 | 47.45 | 2 | 204.9 | 4.5 | 64.0 | 14.4 |
| 1 0 −6 | 1.9139 | 47.47 | 2 | 244.3 | 6.3 | 51.1 | 9.2 |
| 1 5 −3 | 1.9032 | 47.75 | 2 | 197.6 | 4.1 | 83.5 | 24.3 |
| 1 −3 6 | 1.8905 | 48.09 | 2 | 247.2 | 6.3 | 66.7 | 15.3 |
| 2 −4 5 | 1.8890 | 48.13 | 2 | 256.6 | 6.8 | 46.8 | 7.5 |
| −4 4 1 | 1.8881 | 48.15 | 2 | 325.4 | 10.9 | 75.0 | 19.3 |
| 5 1 −3 | 1.8835 | 48.28 | 2 | 151.2 | 2.3 | 65.8 | 14.8 |
| 5 1 −2 | 1.8823 | 48.31 | 2 | 277.4 | 7.9 | 72.7 | 18.1 |
| 3 −5 2 | 1.8746 | 48.52 | 2 | 245.0 | 6.1 | 37.7 | 4.8 |
| −4 1 5 | 1.8674 | 48.72 | 2 | 238.1 | 5.7 | 65.4 | 14.4 |
| 2 −5 4 | 1.8639 | 48.82 | 2 | 202.2 | 4.1 | 55.0 | 10.1 |
| 2 1 4 | 1.8395 | 49.51 | 2 | 329.1 | 10.5 | 71.5 | 16.8 |
| 0 0 6 | 1.8212 | 50.04 | 2 | 191.9 | 3.5 | 58.1 | 10.9 |
| 3 4 −2 | 1.8008 | 50.65 | 2 | 176.8 | 2.9 | 55.1 | 9.6 |
| −3 3 4 | 1.7961 | 50.79 | 2 | 258.1 | 6.1 | 70.2 | 15.5 |
| 1 5 −1 | 1.7894 | 51.00 | 2 | 294.3 | 7.8 | 75.4 | 17.8 |
| −4 4 2 | 1.7816 | 51.23 | 2 | 166.5 | 2.5 | 44.7 | 6.2 |
| 3 −3 5 | 1.7626 | 51.83 | 2 | 231.8 | 4.7 | 70.0 | 14.9 |
| −2 4 3 | 1.7466 | 52.34 | 2 | 131.3 | 1.5 | 58.1 | 10.1 |
| 4 1 2 | 1.7457 | 52.37 | 2 | 182.3 | 2.8 | 47.1 | 6.6 |
| 5 1 −5 | 1.7370 | 52.65 | 2 | 231.4 | 4.5 | 49.2 | 7.2 |
| 1 1 −7 | 1.7359 | 52.69 | 2 | 183.5 | 2.8 | 51.9 | 8.0 |
| 5 1 0 | 1.7324 | 52.80 | 2 | 112.9 | 1.1 | 46.5 | 6.4 |
| 0 2 −7 | 1.7312 | 52.84 | 2 | 164.1 | 2.2 | 56.6 | 9.4 |
| 4 3 −1 | 1.7278 | 52.95 | 2 | 256.2 | 5.4 | 47.5 | 6.6 |
| −4 2 5 | 1.7160 | 53.34 | 2 | 145.0 | 1.7 | 50.6 | 7.4 |
| −5 3 3 | 1.7077 | 53.62 | 2 | 168.7 | 2.3 | 59.2 | 10.1 |
| 2 5 −5 | 1.7048 | 53.73 | 2 | 220.4 | 3.9 | 51.9 | 7.7 |
| 0 6 −3 | 1.6743 | 54.78 | 2 | 111.5 | 1.0 | 48.7 | 6.6 |
| 0 6 −4 | 1.6635 | 55.17 | 2 | 128.8 | 1.3 | 49.9 | 6.9 |
| 6 0 −2 | 1.6587 | 55.34 | 2 | 160.3 | 1.9 | 47.7 | 6.2 |
| 2 −6 1 | 1.6458 | 55.82 | 2 | 254.5 | 4.8 | 52.2 | 7.4 |
| 6 −2 1 | 1.5774 | 58.46 | 2 | 199.9 | 2.6 | 61.4 | 9.4 |

### Limits

As a test, six supercells were drawn from the harmonic phonons' own distribution of displacements, with zero-point motion. This is the rms force that the harmonic constants miss in them, as a share of the whole, at the first of 100, 300 and 600 K where it passes 40%. A large share need not shift an element's mean frequency much.

| T (K) | All atoms of S67 | H | Sc | Fe | Co | Ga | Cs |
| --- | --- | --- | --- | --- | --- | --- | --- |
| 100 | 38% | 38% | 26% | 40% | 35% | 41% | 45% |
| 300 | 42% | 43% | 38% | 33% | 36% | 46% | 50% |

Texture, absorption, anomalous scattering and diffuse scattering are left out. No thermal expansion could be calculated for S67, so its cell is the static one, and a warm sample's lines would shift. The neutron pattern is the nuclei's alone, with no magnetic lines. In S67 42% of the rms force at 300 K isn't harmonic, so its values at that temperature and above are rough. For Cs in S67 45% of the rms force isn't harmonic at 100 K, so that element's motion is rough from there. No separate long-range electric term is added to the phonons, so the splitting of longitudinal from transverse optical modes is missing at Γ and rough near it. Ordinary hydrogen gives neutrons a large incoherent background, and the deuteride's strengths would differ. Fluorescence from Co and Fe would raise the background at this wavelength (copper Kα₁).
